# Simulated properties of Mg3TeI10, polymorph S4

The nominal charges in Mg3TeI10 are Mg +2, Te +4 and I -1. A structure search gave the polymorphs and their orderings their names. “The learned potential” is the interatomic potential of that search. These logs supplement a report on the compound, whose other calculations supply the inputs that aren't derived here.

S4, an ordered state, as relaxed in r²SCAN+rVV10 with no U, in fractional coordinates:
P1; a 7.222, b 11.045, c 14.408, α 106.0, β 90.0, γ 109.1
Mg 0.009 0.643 0.505
Mg 0.609 0.844 0.505
Mg 0.210 0.043 0.506
Mg 0.410 0.443 0.506
Mg 0.046 0.043 0.005
Mg 0.809 0.244 0.506
Te 0.659 0.271 0.005
Te 0.432 0.816 0.005
I 0.300 0.891 0.625
I 0.918 0.794 0.384
I 0.614 0.497 0.131
I 0.519 0.997 0.386
I 0.213 0.692 0.132
I 0.806 0.895 0.129
I 0.388 0.095 0.133
I 0.085 0.794 0.882
I 0.118 0.195 0.385
I 0.004 0.292 0.129
I 0.284 0.193 0.882
I 0.881 0.397 0.881
I 0.100 0.492 0.626
I 0.477 0.589 0.880
I 0.702 0.992 0.878
I 0.901 0.091 0.626
I 0.499 0.293 0.627
I 0.318 0.594 0.384
I 0.718 0.394 0.386
I 0.701 0.692 0.625
Mg has 6 I at 2.88–2.94 Å; Te has 6 I at 2.77–3.24 Å.
By those neighbours, the Mg polyhedra share edges with one another and form isolated groups and sheets; the Te polyhedra share edges with one another and form isolated groups. All the bonds between cations and anions together form chains and sheets.

A calculation below may use another cell or other axes, or relax the structure again.

## Thermal expansion and heat capacity of polymorph S4

The phonons here are calculated in the learned interatomic potential that was used for the structure search.

A harmonic crystal doesn't expand. A real one does because its frequencies change with strain, so that straining it can lower the phonons' free energy at the cost of some elastic energy. Two routes are taken. The first expands to first order about the static structure, which gives every direction. The second finds the least of the free energy over several volumes, which also gives the bulk modulus against temperature, but it keeps the static shape of the cell at each volume. Neither includes the change of frequency that the phonons' own amplitudes bring.

### Polymorph S4

The structure (P1, 28 atoms) was taken from DFT and relaxed again in the learned potential, since phonons need a structure at rest in the forces that are used. Its volume went from 37.100 to 36.074 Å³ per atom, a change of −2.8%, and the furthest that an atom moved within the cell was 0.038 Å. The conventional cell is then a = 7.166, b = 10.955 and c = 14.233 Å, with α = 106.0°, β = 89.9° and γ = 109.1°.

The force constants come from moving each of the 28 atoms of the primitive cell by ±0.02 Å along three axes, in a supercell of 168 atoms whose shortest repeat is 18.4 Å. On a mesh of 12×8×6 wave vectors, which avoids Γ, the frequencies reach 8.34 THz and average 3.16 THz. As interpolated, the lowest is imaginary, at 0.11i THz, and the 0.02% of the modes that are imaginary or under 0.1 THz are left out of every sum.

The softest interpolated modes were calculated again in supercells that hold their wave vectors, which are given in the conventional cell's reciprocal axes.

| q | Atoms in the supercell | Lowest mode as interpolated (THz) | Calculated directly (THz) |
| --- | --- | --- | --- |
| (0, 0, 1/2) | 56 | 0.17i | 0.33 |
| (0, 0, 1/3) | 84 | 0.17i | 0.24 |

The mesh's modes are spread as follows, per atom of the crystal. Each mode is divided among the elements by their shares of its kinetic energy.

| Frequency (THz) | All | Mg | Te | I |
| --- | --- | --- | --- | --- |
| 0.00 to 0.28 | 0.0038 | 0.0002 | 0.0004 | 0.0033 |
| 0.28 to 0.56 | 0.0260 | 0.0010 | 0.0029 | 0.0221 |
| 0.56 to 0.83 | 0.0739 | 0.0026 | 0.0083 | 0.0630 |
| 0.83 to 1.11 | 0.1595 | 0.0050 | 0.0116 | 0.1429 |
| 1.11 to 1.39 | 0.1972 | 0.0054 | 0.0113 | 0.1805 |
| 1.39 to 1.67 | 0.2424 | 0.0081 | 0.0152 | 0.2192 |
| 1.67 to 1.95 | 0.2039 | 0.0120 | 0.0042 | 0.1877 |
| 1.95 to 2.22 | 0.3821 | 0.0085 | 0.0117 | 0.3619 |
| 2.22 to 2.50 | 0.2798 | 0.0072 | 0.0077 | 0.2649 |
| 2.50 to 2.78 | 0.1163 | 0.0038 | 0.0059 | 0.1067 |
| 2.78 to 3.06 | 0.2076 | 0.0046 | 0.0110 | 0.1921 |
| 3.06 to 3.33 | 0.1786 | 0.0005 | 0.0001 | 0.1779 |
| 3.33 to 3.61 | 0.0782 | 0.0019 | 0.0037 | 0.0726 |
| 3.61 to 3.89 | 0.0227 | 0.0047 | 0.0096 | 0.0084 |
| 3.89 to 4.17 | 0.0166 | 0.0023 | 0.0087 | 0.0056 |
| 4.17 to 4.45 | 0.0119 | 0.0009 | 0.0070 | 0.0039 |
| 4.45 to 4.72 | 0.0074 | 0.0008 | 0.0043 | 0.0023 |
| 4.72 to 5.00 | 0.0208 | 0.0004 | 0.0104 | 0.0100 |
| 5.00 to 5.28 | 0.1731 | 0.0891 | 0.0361 | 0.0479 |
| 5.28 to 5.56 | 0.1530 | 0.1020 | 0.0223 | 0.0287 |
| 5.56 to 5.84 | 0.0486 | 0.0340 | 0.0067 | 0.0079 |
| 5.84 to 6.11 | 0.0866 | 0.0738 | 0.0040 | 0.0087 |
| 6.11 to 6.39 | 0.0580 | 0.0451 | 0.0065 | 0.0064 |
| 6.39 to 6.67 | 0.0226 | 0.0201 | 0.0004 | 0.0021 |
| 6.67 to 6.95 | 0.0274 | 0.0250 | 0.0003 | 0.0021 |
| 6.95 to 7.22 | 0.0646 | 0.0563 | 0.0031 | 0.0052 |
| 7.22 to 7.50 | 0.0592 | 0.0548 | 0.0005 | 0.0039 |
| 7.50 to 7.78 | 0.0563 | 0.0528 | 0.0002 | 0.0033 |
| 7.78 to 8.06 | 0.0162 | 0.0152 | 0.0001 | 0.0010 |
| 8.06 to 8.34 | 0.0052 | 0.0047 | 0.0000 | 0.0005 |

#### Heat capacity and entropy

With x = hν/kT, a mode adds k·x²eˣ/(eˣ − 1)² to the heat capacity, k[x/(eˣ − 1) − ln(1 − e⁻ˣ)] to the entropy, and hν/2 + kT ln(1 − e⁻ˣ) to the free energy. These are averaged over the mesh, and given per atom. The mean square frequency is 13.70 THz², which corresponds to a Debye temperature of (h/k)·√(5⟨ν²⟩/3) = 229 K.

| T (K) | Free energy (meV) | Energy (meV) | Entropy (k) | Cv (k) | Cv (J/(g K)) |
| --- | --- | --- | --- | --- | --- |
| 0 | 19.57 | 19.57 | 0.0000 | 0.0000 | 0.0000 |
| 30 | 19.12 | 20.54 | 0.5529 | 1.0051 | 0.0796 |
| 40 | 18.49 | 21.58 | 0.8948 | 1.3733 | 0.1088 |
| 50 | 17.57 | 22.89 | 1.2332 | 1.6586 | 0.1314 |
| 75 | 14.06 | 27.03 | 2.0056 | 2.1393 | 0.1694 |
| 100 | 9.02 | 31.96 | 2.6629 | 2.4198 | 0.1917 |
| 125 | 2.66 | 37.37 | 3.2226 | 2.5900 | 0.2051 |
| 150 | −4.81 | 43.08 | 3.7051 | 2.6979 | 0.2137 |
| 200 | −22.56 | 55.00 | 4.4999 | 2.8189 | 0.2233 |
| 250 | −43.36 | 67.29 | 5.1362 | 2.8803 | 0.2281 |
| 300 | −66.67 | 79.78 | 5.6647 | 2.9153 | 0.2309 |
| 350 | −92.07 | 92.39 | 6.1159 | 2.9370 | 0.2326 |
| 400 | −119.29 | 105.08 | 6.5091 | 2.9513 | 0.2338 |
| 450 | −148.10 | 117.82 | 6.8573 | 2.9612 | 0.2346 |
| 500 | −178.33 | 130.59 | 7.1697 | 2.9684 | 0.2351 |
| 600 | −242.51 | 156.22 | 7.7118 | 2.9778 | 0.2359 |
| 700 | −311.00 | 181.90 | 8.1713 | 2.9835 | 0.2363 |
| 800 | −383.17 | 207.63 | 8.5699 | 2.9872 | 0.2366 |
| 900 | −458.57 | 233.38 | 8.9219 | 2.9898 | 0.2368 |
| 1000 | −536.83 | 259.16 | 9.2370 | 2.9916 | 0.2370 |

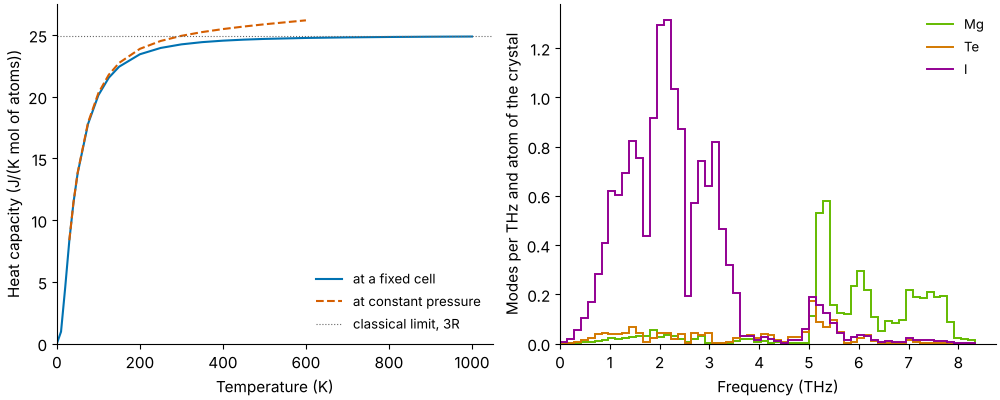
The lattice's heat capacity in S4 (left), and the density of the phonons from which it comes, divided among the elements by their shares of each mode's kinetic energy (right). The curve at constant pressure ends before the strain from warming passes 1.7% in the mean or 3% in one direction.

#### Stiffness

The cell was strained by ±0.6% in each of the six Voigt directions, with shears as engineering strains, and its atoms were relaxed each time. x, y and z are the Cartesian axes in which the conventional cell's unit vectors are a = (−1.000, 0.000, 0.001), b = (0.327, −0.945, 0.000), c = (−0.001, 0.291, 0.957). Stresses are in GPa, and positive in tension.

| Strain | xx | yy | zz | yz | xz | xy | Energy (meV/atom) | Largest shift (Å) |
| --- | --- | --- | --- | --- | --- | --- | --- | --- |
| +xx | 0.242 | 0.072 | 0.034 | 0.000 | −0.002 | 0.000 | 0.166 | 0.013 |
| −xx | −0.253 | −0.076 | −0.036 | 0.000 | 0.002 | 0.000 | 0.170 | 0.013 |
| +yy | 0.073 | 0.230 | 0.037 | 0.000 | 0.002 | 0.000 | 0.158 | 0.013 |
| −yy | −0.075 | −0.245 | −0.039 | 0.000 | −0.002 | 0.000 | 0.165 | 0.012 |
| +zz | 0.033 | 0.035 | 0.131 | 0.000 | 0.000 | 0.000 | 0.091 | 0.009 |
| −zz | −0.037 | −0.040 | −0.144 | 0.000 | 0.000 | 0.000 | 0.097 | 0.009 |
| +yz | 0.000 | 0.000 | −0.002 | 0.032 | 0.000 | 0.001 | 0.023 | 0.010 |
| −yz | 0.000 | 0.000 | −0.002 | −0.032 | 0.000 | −0.001 | 0.023 | 0.010 |
| +xz | −0.002 | 0.001 | −0.001 | 0.000 | 0.031 | 0.000 | 0.022 | 0.010 |
| −xz | 0.002 | −0.003 | −0.002 | 0.000 | −0.031 | 0.000 | 0.022 | 0.011 |
| +xy | −0.002 | −0.001 | 0.000 | 0.001 | 0.000 | 0.087 | 0.060 | 0.010 |
| −xy | −0.002 | −0.001 | 0.000 | −0.001 | 0.000 | −0.086 | 0.059 | 0.011 |

Each column of the stiffness is the difference between two such stresses over 0.012. So C₁₁ = (0.242 − (−0.253))/0.012 = 41.2 GPa. Making the matrix symmetric and giving it the relaxed structure's symmetry changes no entry by more than 0.1 GPa.

| C (GPa) | xx | yy | zz | yz | xz | xy |
| --- | --- | --- | --- | --- | --- | --- |
| xx | 41.2 | 12.3 | 5.9 | 0.0 | −0.3 | 0.0 |
| yy | 12.3 | 39.6 | 6.3 | 0.0 | 0.3 | 0.0 |
| zz | 5.9 | 6.3 | 22.9 | 0.0 | 0.1 | 0.0 |
| yz | 0.0 | 0.0 | 0.0 | 5.4 | 0.0 | 0.2 |
| xz | −0.3 | 0.3 | 0.1 | 0.0 | 5.1 | 0.0 |
| xy | 0.0 | 0.0 | 0.0 | 0.2 | 0.0 | 14.4 |

Its least eigenvalue is 5.1 GPa, so it resists every strain. Its inverse is the compliance S, and one over the sum of S's upper left nine entries is the static bulk modulus under even pressure, 15.3 GPa.

#### Grüneisen parameters

The force constants were calculated again in each of the twelve strained cells. A mode with eigenvector e and angular frequency ω then has γᵢ = −⟨e|∂D/∂εᵢ|e⟩/(2ω²) = −∂ln ω/∂εᵢ, where D is the dynamical matrix, and its volume parameter is the mean of γ along x, y and z. The optical modes at Γ are these. Modes within 0.005 THz share their mean. No separate long-range electric term is added to the phonons, so the splitting of longitudinal from transverse optical modes is missing at Γ and rough near it.

| Mode | THz | Mostly | γ xx | γ yy | γ zz | γ volume |
| --- | --- | --- | --- | --- | --- | --- |
| 4 | 0.50 | I 86% | 1.60 | 3.12 | 9.03 | 4.58 |
| 5 | 0.52 | I 86% | 3.04 | 1.26 | 8.80 | 4.37 |
| 6 | 0.97 | I 90% | 2.16 | 1.84 | 4.28 | 2.76 |
| 7 | 1.09 | I 90% | 2.49 | 2.36 | 7.45 | 4.10 |
| 8 | 1.10 | I 85% | 2.93 | 2.36 | 2.22 | 2.50 |
| 9 | 1.10 | I 94% | 2.93 | 2.36 | 2.22 | 2.50 |
| 10 | 1.24 | I 98% | 1.81 | 1.93 | 1.55 | 1.76 |
| 11 | 1.29 | I 97% | 2.25 | 1.52 | 0.80 | 1.52 |
| 12 | 1.31 | I 94% | 3.09 | 2.52 | 0.99 | 2.20 |
| 13 | 1.32 | I 95% | 3.09 | 2.52 | 0.99 | 2.20 |
| 14 | 1.40 | I 90% | 0.62 | 1.65 | 1.42 | 1.23 |
| 15 | 1.43 | I 93% | 0.86 | 1.61 | 1.80 | 1.42 |
| 16 | 1.55 | I 86% | 1.03 | 1.92 | 1.59 | 1.51 |
| 17 | 1.59 | I 80% | 1.35 | 2.31 | 1.37 | 1.68 |
| 18 | 1.59 | I 88% | 1.11 | 1.96 | 0.67 | 1.25 |
| 19 | 1.66 | I 96% | 2.06 | 3.03 | 1.02 | 2.04 |
| 20 | 1.84 | I 97% | 1.45 | 0.26 | 0.80 | 0.84 |
| 21 | 1.89 | I 93% | 1.78 | 0.80 | 0.34 | 0.97 |
| 22 | 1.89 | I 92% | 1.78 | 0.80 | 0.34 | 0.97 |
| 23 | 1.91 | I 96% | 1.52 | 0.65 | 0.60 | 0.92 |
| 24 | 1.91 | I 90% | 1.52 | 0.65 | 0.60 | 0.92 |
| 25 | 1.93 | I 90% | 1.40 | 0.62 | 0.49 | 0.83 |
| 26 | 1.95 | I 99% | 0.79 | 0.85 | 1.02 | 0.89 |
| 27 | 1.95 | I 99% | 0.79 | 0.85 | 1.02 | 0.89 |
| 28 | 1.99 | I 81% | 0.10 | 0.81 | 0.93 | 0.62 |
| 29 | 2.03 | I 98% | 0.96 | 0.98 | 1.20 | 1.05 |
| 30 | 2.04 | I 85% | 0.14 | 1.17 | 0.09 | 0.46 |
| 31 | 2.06 | I 98% | 1.08 | 1.98 | 0.31 | 1.12 |
| 32 | 2.18 | I 98% | 1.62 | 1.00 | 0.91 | 1.18 |
| 33 | 2.22 | I 91% | 0.95 | 1.16 | 0.36 | 0.82 |
| 34 | 2.24 | I 96% | 1.23 | 2.37 | 0.68 | 1.43 |
| 35 | 2.26 | I 93% | 1.08 | 2.20 | 0.85 | 1.38 |
| 36 | 2.27 | I 96% | 1.08 | 2.20 | 0.85 | 1.38 |
| 37 | 2.28 | I 95% | 1.18 | 1.85 | 0.88 | 1.30 |
| 38 | 2.34 | I 96% | 1.73 | 0.76 | 1.28 | 1.26 |
| 39 | 2.34 | I 93% | 1.46 | 0.52 | 1.19 | 1.06 |
| 40 | 2.36 | I 93% | 0.97 | 0.69 | 0.82 | 0.83 |
| 41 | 2.41 | I 95% | 1.10 | 0.79 | 0.38 | 0.75 |
| 42 | 2.42 | I 94% | 1.38 | 0.48 | 0.61 | 0.82 |
| 43 | 2.42 | I 93% | 1.16 | 0.77 | 0.57 | 0.84 |
| 44 | 2.43 | I 97% | 1.39 | 0.44 | 0.51 | 0.78 |
| 45 | 2.44 | I 94% | 1.27 | 1.11 | 0.68 | 1.02 |
| 46 | 2.66 | I 79% | 0.68 | 1.25 | 0.75 | 0.89 |
| 47 | 2.69 | I 94% | 0.41 | 1.53 | 0.55 | 0.83 |
| 48 | 2.70 | I 94% | 0.45 | 1.50 | 0.59 | 0.85 |
| 49 | 2.79 | I 94% | 0.65 | 0.62 | 0.36 | 0.54 |
| 50 | 2.81 | I 94% | 0.62 | 0.68 | 0.42 | 0.57 |
| 51 | 2.91 | I 81% | 0.66 | 1.55 | 0.82 | 1.01 |
| 52 | 2.94 | I 90% | 0.77 | 1.15 | 0.94 | 0.95 |
| 53 | 2.98 | I 98% | 0.74 | 0.74 | 0.71 | 0.73 |
| 54 | 3.14 | I 100% | 0.47 | 1.10 | 0.60 | 0.72 |
| 55 | 3.15 | I 100% | 0.51 | 1.07 | 0.59 | 0.72 |
| 56 | 3.16 | I 100% | 1.60 | 0.72 | 0.38 | 0.90 |
| 57 | 3.17 | I 99% | 1.53 | 0.72 | 0.44 | 0.90 |
| 58 | 3.30 | I 100% | 0.72 | 0.71 | 0.84 | 0.75 |
| 59 | 3.41 | I 99% | 1.08 | 0.11 | 0.33 | 0.51 |
| 60 | 3.49 | I 97% | 1.19 | 0.42 | 0.52 | 0.71 |
| 61 | 3.55 | I 43% | 1.65 | 2.08 | 0.52 | 1.42 |
| 62 | 4.28 | Te 66% | 0.88 | 0.07 | 0.25 | 0.40 |
| 63 | 4.89 | I 58% | −0.02 | 0.26 | 0.29 | 0.18 |
| 64 | 5.03 | Te 51% | 0.15 | 0.46 | 0.29 | 0.30 |
| 65 | 5.13 | Mg 87% | 2.57 | 2.00 | 0.50 | 1.69 |
| 66 | 5.16 | Mg 86% | 3.42 | 1.32 | 0.56 | 1.76 |
| 67 | 5.23 | Mg 89% | 1.09 | 2.82 | 0.70 | 1.54 |
| 68 | 5.28 | Mg 89% | 1.79 | 1.75 | 0.65 | 1.39 |
| 69 | 5.33 | Mg 88% | 1.06 | 2.43 | 0.67 | 1.39 |
| 70 | 5.33 | Mg 86% | 1.06 | 2.43 | 0.67 | 1.39 |
| 71 | 5.35 | Te 46% | 0.62 | 0.57 | 0.33 | 0.50 |
| 72 | 5.50 | Te 54% | 0.17 | 0.35 | 0.29 | 0.27 |
| 73 | 5.86 | Mg 91% | 0.80 | 2.06 | 0.52 | 1.13 |
| 74 | 5.90 | Mg 91% | 0.89 | 1.79 | 0.55 | 1.08 |
| 75 | 5.91 | Mg 91% | 0.51 | 2.41 | 0.59 | 1.17 |
| 76 | 6.12 | Mg 89% | 3.48 | −0.58 | 0.37 | 1.09 |
| 77 | 6.19 | Mg 90% | 3.30 | −0.58 | 0.47 | 1.07 |
| 78 | 6.20 | Mg 65% | 0.69 | 1.05 | 0.23 | 0.65 |
| 79 | 7.01 | Mg 80% | 1.10 | 0.22 | 0.32 | 0.55 |
| 80 | 7.10 | Mg 94% | 1.06 | 0.90 | 0.32 | 0.76 |
| 81 | 7.14 | Mg 94% | 1.08 | 0.92 | 0.37 | 0.79 |
| 82 | 7.17 | Mg 93% | 0.32 | 1.53 | 0.29 | 0.72 |
| 83 | 7.22 | Mg 94% | 0.43 | 1.43 | 0.36 | 0.74 |
| 84 | 8.36 | Mg 90% | 1.17 | 1.14 | −0.05 | 0.75 |

Over the whole mesh, with the branches numbered by frequency at each wave vector:

| Branch | Range (THz) | Mean γ | Its standard deviation | Heat capacity at 300 K (k) | Mostly |
| --- | --- | --- | --- | --- | --- |
| 1 | 0.11i to 0.84 | 3.57 | 3.02 | 0.985 | I 84% |
| 2 | 0.13 to 0.89 | 3.17 | 0.81 | 0.999 | I 84% |
| 3 | 0.22 to 0.98 | 2.98 | 0.61 | 0.999 | I 87% |
| 4 | 0.39 to 1.02 | 2.78 | 0.62 | 0.998 | I 87% |
| 5 | 0.48 to 1.05 | 2.77 | 0.56 | 0.998 | I 89% |
| 6 | 0.76 to 1.13 | 2.65 | 0.60 | 0.998 | I 90% |
| 7 | 0.93 to 1.16 | 2.41 | 0.59 | 0.998 | I 91% |
| 8 | 1.01 to 1.21 | 2.09 | 0.44 | 0.997 | I 91% |
| 9 | 1.04 to 1.25 | 1.92 | 0.33 | 0.997 | I 92% |
| 10 | 1.12 to 1.30 | 1.78 | 0.26 | 0.997 | I 92% |
| 11 | 1.21 to 1.37 | 1.70 | 0.21 | 0.997 | I 91% |
| 12 | 1.25 to 1.41 | 1.78 | 0.35 | 0.996 | I 91% |
| 13 | 1.31 to 1.44 | 1.64 | 0.30 | 0.996 | I 91% |
| 14 | 1.34 to 1.47 | 1.48 | 0.26 | 0.996 | I 91% |
| 15 | 1.38 to 1.51 | 1.42 | 0.17 | 0.995 | I 89% |
| 16 | 1.44 to 1.54 | 1.45 | 0.18 | 0.995 | I 89% |
| 17 | 1.48 to 1.58 | 1.35 | 0.21 | 0.995 | I 91% |
| 18 | 1.51 to 1.62 | 1.29 | 0.14 | 0.995 | I 92% |
| 19 | 1.56 to 1.68 | 1.40 | 0.19 | 0.995 | I 91% |
| 20 | 1.60 to 1.83 | 1.27 | 0.19 | 0.994 | I 91% |
| 21 | 1.63 to 1.89 | 1.04 | 0.20 | 0.993 | I 92% |
| 22 | 1.67 to 1.91 | 0.91 | 0.21 | 0.993 | I 92% |
| 23 | 1.74 to 1.93 | 0.89 | 0.16 | 0.993 | I 92% |
| 24 | 1.78 to 1.95 | 0.95 | 0.15 | 0.993 | I 92% |
| 25 | 1.82 to 1.98 | 0.94 | 0.10 | 0.992 | I 93% |
| 26 | 1.87 to 2.01 | 0.97 | 0.16 | 0.992 | I 94% |
| 27 | 1.89 to 2.04 | 1.01 | 0.19 | 0.992 | I 94% |
| 28 | 1.91 to 2.05 | 1.01 | 0.14 | 0.991 | I 94% |
| 29 | 1.98 to 2.08 | 1.01 | 0.13 | 0.991 | I 95% |
| 30 | 1.99 to 2.12 | 1.02 | 0.16 | 0.991 | I 95% |
| 31 | 2.05 to 2.15 | 0.99 | 0.13 | 0.991 | I 94% |
| 32 | 2.06 to 2.17 | 0.94 | 0.15 | 0.991 | I 94% |
| 33 | 2.07 to 2.22 | 0.98 | 0.16 | 0.990 | I 94% |
| 34 | 2.09 to 2.25 | 1.02 | 0.18 | 0.990 | I 95% |
| 35 | 2.13 to 2.26 | 1.01 | 0.24 | 0.990 | I 95% |
| 36 | 2.14 to 2.30 | 1.06 | 0.22 | 0.990 | I 95% |
| 37 | 2.16 to 2.31 | 1.10 | 0.20 | 0.989 | I 96% |
| 38 | 2.18 to 2.33 | 1.09 | 0.22 | 0.989 | I 95% |
| 39 | 2.20 to 2.35 | 1.07 | 0.21 | 0.989 | I 95% |
| 40 | 2.25 to 2.40 | 1.06 | 0.21 | 0.988 | I 96% |
| 41 | 2.31 to 2.47 | 1.04 | 0.19 | 0.988 | I 95% |
| 42 | 2.37 to 2.49 | 1.10 | 0.13 | 0.988 | I 93% |
| 43 | 2.40 to 2.52 | 1.13 | 0.11 | 0.987 | I 94% |
| 44 | 2.42 to 2.58 | 1.11 | 0.19 | 0.987 | I 94% |
| 45 | 2.44 to 2.70 | 0.83 | 0.16 | 0.986 | I 95% |
| 46 | 2.57 to 2.76 | 0.83 | 0.10 | 0.985 | I 89% |
| 47 | 2.66 to 2.80 | 0.73 | 0.12 | 0.984 | I 91% |
| 48 | 2.69 to 2.82 | 0.68 | 0.12 | 0.984 | I 93% |
| 49 | 2.77 to 2.88 | 0.67 | 0.14 | 0.983 | I 92% |
| 50 | 2.79 to 2.92 | 0.76 | 0.15 | 0.983 | I 92% |
| 51 | 2.88 to 2.95 | 0.98 | 0.09 | 0.982 | I 88% |
| 52 | 2.94 to 2.99 | 0.84 | 0.06 | 0.981 | I 96% |
| 53 | 2.98 to 3.05 | 0.94 | 0.08 | 0.981 | I 93% |
| 54 | 3.07 to 3.17 | 0.81 | 0.08 | 0.979 | I 100% |
| 55 | 3.11 to 3.18 | 0.77 | 0.07 | 0.979 | I 100% |
| 56 | 3.15 to 3.20 | 0.73 | 0.05 | 0.979 | I 100% |
| 57 | 3.17 to 3.25 | 0.81 | 0.07 | 0.978 | I 100% |
| 58 | 3.22 to 3.30 | 0.84 | 0.08 | 0.978 | I 100% |
| 59 | 3.39 to 3.49 | 0.54 | 0.02 | 0.975 | I 98% |
| 60 | 3.44 to 3.52 | 0.59 | 0.07 | 0.975 | I 98% |
| 61 | 3.57 to 4.02 | 1.16 | 0.20 | 0.970 | Te 43% |
| 62 | 4.08 to 4.84 | 0.54 | 0.18 | 0.960 | Te 58% |
| 63 | 4.90 to 5.11 | 0.47 | 0.48 | 0.948 | I 46% |
| 64 | 5.02 to 5.14 | 0.47 | 0.37 | 0.947 | I 44% |
| 65 | 5.09 to 5.20 | 1.32 | 0.43 | 0.945 | Mg 67% |
| 66 | 5.16 to 5.26 | 1.15 | 0.54 | 0.944 | Mg 57% |
| 67 | 5.21 to 5.28 | 1.40 | 0.32 | 0.943 | Mg 76% |
| 68 | 5.26 to 5.32 | 1.31 | 0.23 | 0.942 | Mg 78% |
| 69 | 5.28 to 5.35 | 1.20 | 0.33 | 0.942 | Mg 71% |
| 70 | 5.32 to 5.39 | 1.26 | 0.26 | 0.941 | Mg 78% |
| 71 | 5.37 to 5.57 | 0.99 | 0.43 | 0.939 | Mg 57% |
| 72 | 5.42 to 5.71 | 0.83 | 0.42 | 0.937 | Mg 47% |
| 73 | 5.54 to 6.05 | 1.10 | 0.28 | 0.932 | Mg 79% |
| 74 | 5.75 to 6.14 | 1.06 | 0.13 | 0.928 | Mg 86% |
| 75 | 5.86 to 6.21 | 0.99 | 0.13 | 0.926 | Mg 84% |
| 76 | 5.93 to 6.32 | 0.94 | 0.13 | 0.923 | Mg 81% |
| 77 | 5.99 to 6.75 | 0.89 | 0.11 | 0.920 | Mg 80% |
| 78 | 6.13 to 6.99 | 0.85 | 0.12 | 0.912 | Mg 87% |
| 79 | 6.69 to 7.17 | 0.67 | 0.18 | 0.902 | Mg 89% |
| 80 | 6.88 to 7.39 | 0.64 | 0.11 | 0.898 | Mg 89% |
| 81 | 7.01 to 7.50 | 0.69 | 0.08 | 0.895 | Mg 91% |
| 82 | 7.17 to 7.59 | 0.68 | 0.06 | 0.890 | Mg 93% |
| 83 | 7.28 to 7.76 | 0.68 | 0.06 | 0.885 | Mg 93% |
| 84 | 7.67 to 8.34 | 0.69 | 0.07 | 0.878 | Mg 93% |

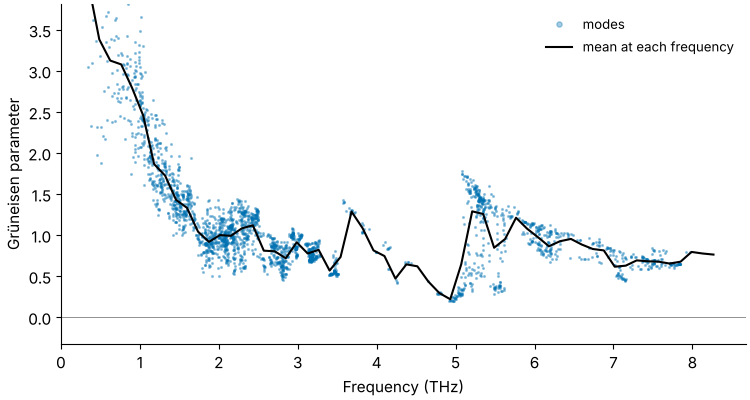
The volume Grüneisen parameters of 2,500 modes of S4 picked at random from the mesh, of which 17 lie outside the plot. A positive one softens as the crystal swells. Modes with a negative one hold 0.0% of the heat capacity at 300 K.

#### Expansion to first order

Warming at a fixed cell builds up a thermal pressure, positive in compression, whose slope with temperature is Σ c·γᵢ/V over the modes, where c is a mode's heat capacity. Letting the cell yield turns that into α = S·Σ c·γ/V. At 300 K, Cv = 2.9153 k per atom and V = 36.074 Å³ per atom, so Cv/V = 1.1158 MPa/K.

| Direction | γ, weighted by heat capacity | Thermal pressure's slope (MPa/K) | α (10⁻⁶/K) |
| --- | --- | --- | --- |
| xx | 1.326 | 1.479 | 23.86 |
| yy | 1.316 | 1.468 | 24.38 |
| zz | 0.945 | 1.054 | 33.24 |
| yz | 0.001 | 0.002 | 0.44 |
| xz | 0.002 | 0.002 | −0.14 |
| xy | 0.002 | 0.002 | 0.12 |

The first three add up to a volume coefficient of 81.5×10⁻⁶/K, and the shears are engineering strains. The tensor's principal values are 23.9, 24.4, 33.2×10⁻⁶/K. Zero-point motion alone swells the static cell by 0.49% in volume. The heat capacity at constant pressure adds T·V·α·C·α, which is 0.0832 k per atom at 300 K.

| T (K) | γ = αBV/Cv | α along a (10⁻⁶/K) | along b | along c | α volume | Volume over the static one (%) | Cp (J/(K mol of atoms)) |
| --- | --- | --- | --- | --- | --- | --- | --- |
| 30 | 1.556 | 9.61 | 9.37 | 19.36 | 39.20 | 0.546 | 8.372 |
| 40 | 1.411 | 12.36 | 12.29 | 22.98 | 48.56 | 0.590 | 11.450 |
| 50 | 1.330 | 14.46 | 14.52 | 25.38 | 55.30 | 0.642 | 13.842 |
| 75 | 1.228 | 18.01 | 18.26 | 28.69 | 65.87 | 0.795 | 17.897 |
| 100 | 1.182 | 20.11 | 20.45 | 30.27 | 71.69 | 0.968 | 20.295 |
| 125 | 1.157 | 21.39 | 21.78 | 31.13 | 75.11 | 1.152 | 21.777 |
| 150 | 1.142 | 22.21 | 22.61 | 31.64 | 77.25 | 1.342 | 22.740 |
| 200 | 1.127 | 23.13 | 23.54 | 32.19 | 79.62 | 1.735 | 23.876 |
| 250 | 1.119 | 23.59 | 24.02 | 32.46 | 80.81 | 2.136 | 24.514 |
| 300 | 1.115 | 23.86 | 24.29 | 32.61 | 81.48 | 2.542 | 24.931 |
| 350 | 1.113 | 24.02 | 24.45 | 32.70 | 81.90 | 2.951 | 25.235 |
| 400 | 1.111 | 24.13 | 24.56 | 32.76 | 82.17 | 3.361 | 25.478 |
| 450 | 1.110 | 24.21 | 24.64 | 32.81 | 82.36 | 3.772 | 25.683 |
| 500 | 1.109 | 24.26 | 24.69 | 32.84 | 82.50 | 4.185 | 25.864 |
| 600 | 1.108 | 24.33 | 24.76 | 32.88 | 82.68 | 5.011 | 26.186 |

Under 30 K the mesh is too coarse for the few modes that count. By 700 K the strain from warming has passed 1.7% in the mean or 3% in one direction, and a theory of first order gives no value.

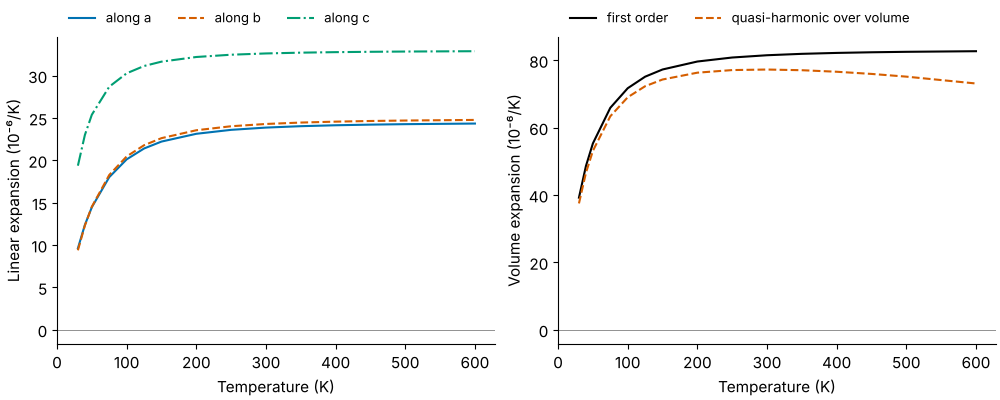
The coefficients of thermal expansion of S4, along the conventional cell's axes to first order (left) and of its volume (right). The first-order curves end before the strain from warming passes 1.7% in the mean or 3% in one direction. The quasi-harmonic curve ends where its least free energy leaves the volumes in the fit, or at 1,000 K.

#### The quasi-harmonic approximation over volume

At each of these volumes the cell's shape and the atoms were relaxed in the static potential, and the phonons were calculated again. Energies are in meV per atom, the static one being measured from the static minimum.

| Change (%) | Volume (Å³/atom) | Static energy | Static pressure (GPa) | Lowest mode (THz) | Mean (THz) | Phonons' free energy at 0 K | 300 K | 600 K | 900 K | In the fit |
| --- | --- | --- | --- | --- | --- | --- | --- | --- | --- | --- |
| −3.5 | 34.811 | 2.37 | 0.637 | 0.12 | 3.261 | 20.23 | −63.52 | −236.34 | −449.35 | yes |
| −2.0 | 35.352 | 0.74 | 0.338 | 0.08 | 3.213 | 19.93 | −64.92 | −239.08 | −453.44 | yes |
| −1.0 | 35.713 | 0.18 | 0.161 | 0.01i | 3.183 | 19.75 | −65.81 | −240.84 | −456.07 | yes |
| 0.0 | 36.074 | 0.00 | 0.000 | 0.11i | 3.155 | 19.57 | −66.67 | −242.51 | −458.57 | yes |
| 1.0 | 36.434 | 0.17 | −0.145 | 0.16i | 3.129 | 19.41 | −67.49 | −244.13 | −460.97 | yes |
| 2.0 | 36.795 | 0.64 | −0.275 | 0.19i | 3.104 | 19.26 | −68.31 | −245.75 | −463.39 | yes |
| 3.5 | 37.336 | 1.86 | −0.444 | 0.23i | 3.071 | 19.05 | −69.40 | −247.87 | −466.55 | yes |
| 5.0 | 37.877 | 3.61 | −0.583 | 0.26i | 3.042 | 18.87 | −70.39 | −249.81 | −469.43 | yes |
| 7.0 | 38.599 | 6.58 | −0.729 | 0.29i | 3.010 | 18.67 | −71.57 | −252.11 | −472.84 | no |
| 9.5 | 39.501 | 11.04 | −0.843 | 0.32i | 2.979 | 18.48 | −72.86 | −254.61 | −476.55 | no |

Modes that are imaginary or under 0.1 THz are left out of the sums, and take their entropy with them. So the fit uses the longest run of volumes round the static one in which a real lowest mode keeps a third of its frequency, the share that is left out changes by under 0.05%, the cell relaxed, and the results lie on smooth curves.

The static energy is fitted by a third-order Birch–Murnaghan curve, which gives the calculated pressures within 0.01 GPa, and the phonons' free energy by a parabola, which misses it at 300 K by at most 0.030 meV per atom. Their sum F is least at the equilibrium volume. There B = V·∂²F/∂V², α = (∂s/∂V)/B with s the entropy, and Cp = Cv + T·V·B·α².

| T (K) | Volume (Å³/atom) | B (GPa) | α volume (10⁻⁶/K) | The same to first order | Cp (J/(K mol of atoms)) |
| --- | --- | --- | --- | --- | --- |
| 0 | 36.2484 | 15.0 | 0.0 | 0.0 | 0.000 |
| 50 | 36.3006 | 14.9 | 53.1 | 55.3 | 13.895 |
| 75 | 36.3534 | 14.7 | 63.4 | 65.9 | 17.940 |
| 100 | 36.4140 | 14.6 | 69.0 | 71.7 | 20.323 |
| 125 | 36.4784 | 14.5 | 72.3 | 75.1 | 21.787 |
| 150 | 36.5459 | 14.3 | 74.3 | 77.3 | 22.732 |
| 200 | 36.6838 | 14.1 | 76.3 | 79.6 | 23.830 |
| 250 | 36.8249 | 13.9 | 77.1 | 80.8 | 24.428 |
| 300 | 36.9675 | 13.6 | 77.2 | 81.5 | 24.800 |
| 350 | 37.1101 | 13.4 | 77.0 | 81.9 | 25.057 |
| 400 | 37.2526 | 13.3 | 76.6 | 82.2 | 25.246 |
| 450 | 37.3952 | 13.1 | 75.9 | 82.4 | 25.393 |
| 500 | 37.5370 | 12.9 | 75.1 | 82.5 | 25.511 |
| 600 | 37.8161 | 12.7 | 73.1 | 82.7 | 25.686 |

By 700 K the least free energy has left the volumes in the fit, and no value is given.

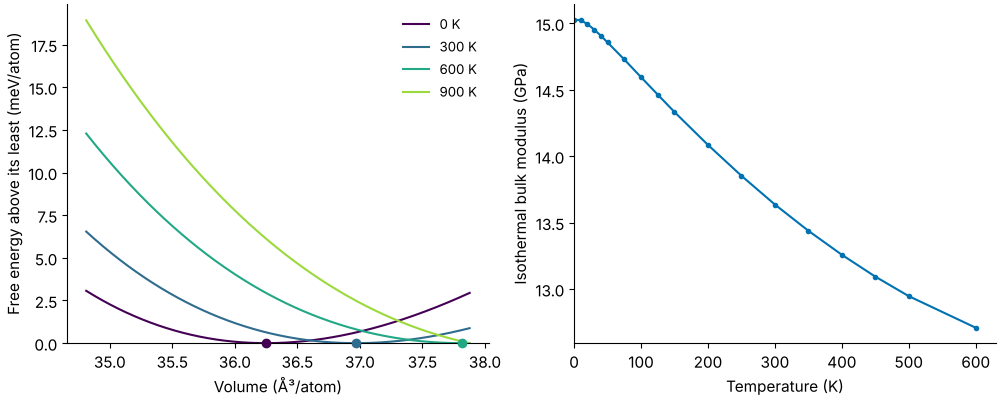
The fitted quasi-harmonic free energy of S4 against volume, each curve measured from its own lowest value, with a dot on each minimum that lies inside the range (left). The bulk modulus is the curvature at the minimum (right).

#### Error bars

The first-order calculation was repeated with a supercell of 84 atoms, a mesh of 8×6×4 and strains of ±1.0%. Its lowest mode is 0.32i THz. At 300 K the two runs give the following.

| Run | α along a (10⁻⁶/K) | along b | along c | α volume | γ = αBV/Cv | Static B (GPa) | Cp (J/(K mol of atoms)) | Entropy (J/(K mol of atoms)) |
| --- | --- | --- | --- | --- | --- | --- | --- | --- |
| Main | 23.86 | 24.29 | 32.61 | 81.48 | 1.12 | 15.27 | 24.93 | 47.10 |
| Repeated | 23.97 | 23.81 | 34.23 | 82.52 | 1.13 | 15.29 | 24.93 | 47.06 |

The fit over volume was repeated without an outer volume.

| Fit | B (GPa) | α volume (10⁻⁶/K) |
| --- | --- | --- |
| All volumes | 13.64 | 77.24 |
| Without the smallest | 13.77 | 76.38 |
| Without the largest | 13.49 | 79.30 |

| Value | Source | Arithmetic | Change |
| --- | --- | --- | --- |
| Volume expansion, first order (10⁻⁶/K) | supercell, mesh and strain | 82.52 − 81.48 | 1.04 |
| Volume expansion, first order (10⁻⁶/K) | the two theories | 77.24 − 81.48 | −4.24 |
| Volume expansion, quasi-harmonic over volume (10⁻⁶/K) | the two theories | 81.48 − 77.24 | 4.24 |
| Volume expansion, quasi-harmonic over volume (10⁻⁶/K) | the fit's range | 79.30 − 77.24 | 2.06 |
| Grüneisen parameter, αBV/Cv | supercell, mesh and strain | 1.13 − 1.12 | 0.01 |
| Grüneisen parameter, αBV/Cv | the two theories | −4.24 × 0.0137, which is BV/Cv in 10⁶ K | −0.06 |
| Cp (J/(K mol of atoms)) | supercell, mesh and strain | 24.93 − 24.93 | 0.00 |
| Cp (J/(K mol of atoms)) | the expansion's bar | 2 × 4.37/81.48 × 0.69, which is Cp − Cv | 0.07 |
| Vibrational entropy (J/(K mol of atoms)) | supercell, mesh and strain | 47.06 − 47.10 | −0.04 |
| Static bulk modulus (GPa) | supercell, mesh and strain | 15.29 − 15.27 | 0.02 |
| Bulk modulus, quasi-harmonic over volume (GPa) | the fit's range | 13.49 − 13.64 | −0.15 |

A value's bar is the root of the sum of the squares of its changes, and at least one in the last place that is printed.

### The polymorph's values

| At 300 K | Value | Error bar | The bar covers |
| --- | --- | --- | --- |
| Volume expansion, first order (10⁻⁶/K) | 81.5 | ±4.4 | supercell, mesh and strain; the two theories |
| Volume expansion, quasi-harmonic over volume (10⁻⁶/K) | 77.2 | ±4.7 | the two theories; the fit's range |
| Grüneisen parameter, αBV/Cv | 1.12 | ±0.06 | supercell, mesh and strain; the two theories |
| Cp (J/(K mol of atoms)) | 24.93 | ±0.07 | supercell, mesh and strain; the expansion's bar |
| Vibrational entropy (J/(K mol of atoms)) | 47.10 | ±0.04 | supercell, mesh and strain |
| Static bulk modulus (GPa) | 15.3 | ±0.1 | supercell, mesh and strain |
| Bulk modulus, quasi-harmonic over volume (GPa) | 13.6 | ±0.1 | the fit's range |
| Cp (J/(g K)) | 0.238 | ±0.001 | supercell, mesh and strain; the expansion's bar |
| Debye temperature of the hot limit, from the mean square frequency (K) | 229 | not calculated | nothing |

The linear expansion of S4 at 300 K, to first order and in 10⁻⁶/K, is:

| Run | Along a | Along b | Along c | Least principal value | Middle | Greatest |
| --- | --- | --- | --- | --- | --- | --- |
| Main | 23.9 | 24.3 | 32.6 | 23.9 | 24.4 | 33.2 |
| Repeated with other settings | 24.0 | 23.8 | 34.2 | 23.7 | 23.9 | 34.9 |

As a test, six supercells were drawn from the harmonic phonons' own distribution of displacements, with zero-point motion. This is the rms force that the harmonic constants miss in them, as a share of the whole, at the first of 100, 300 and 600 K where it passes 40%. A large share need not shift an element's mean frequency much.

| T (K) | All atoms of S4 | Mg | Te | I |
| --- | --- | --- | --- | --- |
| 600 | 43% | 51% | 33% | 41% |

No bar covers anharmonicity beyond the quasi-harmonic level or the functional's error. With the force constants interpolated between the supercell's own wave vectors, S4 has imaginary modes down to 0.17i THz, which are left out of any sum that meets them. At q = (0, 0, 1/2) in the conventional cell's reciprocal axes, interpolation gives 0.17i THz, and a supercell that holds that wave vector gives 0.33 THz. So that mode is an artefact of the interpolation. In S4 43% of the rms force at 600 K isn't harmonic, so its values at that temperature and above are rough. No separate long-range electric term is added to the phonons, so the splitting of longitudinal from transverse optical modes is missing at Γ and rough near it. Values above room temperature assume that the phase survives.

The route over volume fits a parabola to the phonons' free energy and entropy. On the same volumes, other polynomials give:

| T (K) | Fit | Volume expansion (10⁻⁶/K) | Bulk modulus (GPa) |
| --- | --- | --- | --- |
| 600 | Parabola, as above | 73.1 | 12.7 |
| 600 | Cubic | 60.9 | 14.8 |
| 600 | Quartic | 54.6 | 16.2 |

So these quasi-harmonic values hang on the fit's order, which no bar covers. The higher orders also follow the noise more, so they don't replace the parabola's.

